# Simulated properties of FrMnCl3, polymorph S24

The nominal charges in FrMnCl3 are Fr +1, Mn +2 and Cl -1. A structure search gave the polymorphs and their orderings their names. PET-MAD and PET-OMat are open learned potentials, and are named wherever they're used. Our DFT code, like VASP, is a plane-wave DFT code. r²SCAN+EpsX is a hybrid whose share of exact exchange is set by the crystal's calculated ε∞. These logs supplement a report on the compound, whose other calculations supply the inputs that aren't derived here.

S18, an ordered state of polymorph S24, as partly relaxed in r²SCAN+rVV10 with no U, in fractional coordinates:
P1; a 7.359, b 7.913, c 9.042, α 103.2, β 105.0, γ 97.4
Fr 0.055 0.452 0.945
Fr 0.833 0.710 0.349
Fr 0.373 0.158 0.386
Mn 0.237 0.967 0.868
Mn 0.467 0.719 0.618
Mn 0.724 0.070 0.026
Cl 0.456 0.250 0.032
Cl 0.099 0.087 0.658
Cl 0.924 0.278 0.257
Cl 0.178 0.661 0.682
Cl 0.341 0.690 0.345
Cl 0.502 0.832 0.042
Cl 0.681 0.534 0.656
Cl 0.007 0.911 0.011
Cl 0.625 0.026 0.735
Fr has 8 or 9 Cl at 3.43–4.20 Å; Mn has 4 or 5 Cl at 2.30–2.67 Å.
By those neighbours, the Fr polyhedra share corners, edges and faces with one another and form a three-dimensional network; the Mn polyhedra share corners and edges with one another and form chains. All the bonds between cations and anions together form a three-dimensional network.

A calculation below may use another cell or other axes, or relax the structure again.

## Magnetism of FrMnCl3, polymorph S24

These runs look for the magnetic ground state. They fix a Hubbard U, try several fillings of the open shells, and go on to compare spin orders where there are any to compare.

Starting structure, polymorph S24 (state S18), from a relaxation in r²SCAN+rVV10 that didn't meet its tolerances
atoms  volume (Å³ an atom)
15     32.349

Our DFT code, linear response in r²SCAN+U, polymorph S24, in a first state, with U in = Mn 4.0 eV, cell repeated 1×1×1
Crystal: 15 atoms, lattice volume = 485.241 Å³
Mn (atom 9 and its equivalents): n₀ = 5.2052, χ₀ = -0.0506 eV⁻¹, χ = -0.0443 eV⁻¹, U = 2.819 eV
Mn (atom 10 and its equivalents): n₀ = 5.2262, χ₀ = -0.0573 eV⁻¹, χ = -0.0486 eV⁻¹, U = 3.101 eV
Mn (atom 11 and its equivalents): n₀ = 5.2136, χ₀ = -0.0531 eV⁻¹, χ = -0.0460 eV⁻¹, U = 2.927 eV

Our DFT code, linear response in r²SCAN+U, polymorph S24, in the lowest state of the search below, with U in = Mn 2.95 eV, cell repeated 1×1×1
Crystal: 15 atoms, lattice volume = 485.241 Å³
Mn (atom 9 and its equivalents): n₀ = 5.2263, χ₀ = -0.0583 eV⁻¹, χ = -0.0497 eV⁻¹, U = 2.952 eV
Mn (atom 10 and its equivalents): n₀ = 5.2494, χ₀ = -0.0660 eV⁻¹, χ = -0.0544 eV⁻¹, U = 3.210 eV
Mn (atom 11 and its equivalents): n₀ = 5.2351, χ₀ = -0.0610 eV⁻¹, χ = -0.0515 eV⁻¹, U = 3.051 eV

U by element, polymorph S24. The U used comes from the state before the last search, as the mean over that element's sites, and the last column is how far it moves when recalculated in that search's lowest state
element  U used (eV)  from             change (eV)
Mn       2.95         linear response  0.12

Occupation-matrix control in r²SCAN+U, polymorph S24, Mn with 5 electrons: 5 of 5 starts converged (the shell has 1 high-spin filling), and the lowest 5 are listed
start                        above lowest (eV an ion)  gap (eV)  moments (μB)
↑ z2 xz yz x2-y2 xy, ↓ none  0.0000                    4.34      Mn |m| 4.30 to 4.39
↑ z2 xz yz xy, ↓ xy          1.3148                    2.73      Mn |m| 2.65 to 4.30
↑ z2 xz yz xy, ↓ xz          1.3148                    2.73      Mn |m| 2.65 to 4.30
↑ xz yz xy, ↓ xz xy          2.4633                    3.87      Mn |m| 0.85 to 0.91
↑ xz yz xy, ↓ yz xy          2.4684                    3.86      Mn |m| 0.87 to 0.90

Our DFT code, U-ramping in r²SCAN+U, polymorph S24 (some columns)
ramp step   1: up U = 0.0000 eV  F+E_penalty+E_count = -65664.43951847 eV  (n_scf = 20, accepted)
ramp step   2: up U = 0.2500 eV  F+E_penalty+E_count = -65664.31421156 eV  (n_scf = 11, accepted)
ramp step   3: up U = 0.5000 eV  F+E_penalty+E_count = -65664.19160888 eV  (n_scf = 11, accepted)
ramp step   4: up U = 1.0000 eV  F+E_penalty+E_count = -65663.95427962 eV  (n_scf = 12, accepted)
ramp step   5: up U = 1.5000 eV  F+E_penalty+E_count = -65663.72706857 eV  (n_scf = 12, accepted)
ramp step   6: up U = 2.2500 eV  F+E_penalty+E_count = -65663.40425254 eV  (n_scf = 12, accepted)
ramp step   7: up U = 2.9500 eV  F+E_penalty+E_count = -65663.12132200 eV  (n_scf = 12, accepted)

The routes to the ground state at that U, polymorph S24. Each is named for its start, which the run is free to leave. The fillings tried have the nominal charge's count of electrons, or one within an electron of it. Where none of them beat the state that the search began with, an element's lowest filling is that state's
route                          E (eV)        gap (eV)  moments (μB)
lowest of all                  -65663.15021  4.503     Mn -4.39,+4.30,+4.35
each element's lowest filling  -65663.12132  4.343     Mn +4.39,+4.30,+4.36
Our code's search              -65663.15021  4.503     Mn -4.39,+4.30,+4.35
U-ramping                      -65663.12132  4.343     Mn +4.39,+4.30,+4.36

The state that goes on, after relaxation of the cell and atoms in r²SCAN+U+D4, polymorph S24
state      atoms  volume (Å³ an atom)  space group  E (eV)       gap (eV)  moments (μB)
filling 1  15     34.62                P1           -65664.4058  4.363     Mn +4.44,+4.35,+4.39

The primitive cell to which the supercells and wavevectors below refer, and its spins, polymorph S24
a =   0.5043  -7.3338  -0.0381  (Å; length 7.351)
b =  -8.5432   0.2853  -0.5956  (Å; length 8.569)
c =   3.3127   3.0373  -8.0449  (Å; length 9.215)
element  fractional position   moment (μB)
Mn       0.2295 0.9657 0.8790  +4.44
Mn       0.4622 0.7216 0.6083  +4.35
Mn       0.7372 0.0723 0.0394  +4.39

Collinear spin orders in r²SCAN+U, polymorph S24: the lowest 14 of 32, each against parallel spins in its own supercell (rows of the matrix on the primitive cell)
supercell    spins   above parallel (meV a primitive cell)  gap (eV)
110/020/001  uddduu  -23.113                                4.61
200/010/001  ududud  -23.109                                4.62
101/011/002  ududud  -23.049                                4.62
101/010/002  uddduu  -23.028                                4.60
100/010/001  uud     -20.788                                4.49
100/020/001  uuuddd  -20.761                                4.57
100/011/002  uudddu  -20.725                                4.58
100/010/002  uuuddd  -20.720                                4.57
100/011/002  uddduu  -18.982                                4.61
100/010/002  ududud  -18.958                                4.59
100/020/001  ududud  -18.872                                4.59
100/010/001  udd     -18.868                                4.57
100/020/001  uddduu  -16.701                                4.58
100/010/001  udu     -16.687                                4.50

The order that is called the lowest from here on, polymorph S24
uddduu in 110/020/001

Heisenberg fit, E = −Σ J s·s′ over pairs of unit spins within 8.0 Å, polymorph S24: 32 orders, rms energy 15.953 meV, rms miss of an order that is left out 0.033 meV
pair   distance (Å)  pairs a cell  J (meV)  error (meV)
Mn–Mn  3.49–3.49     1             -2.551   0.004
Mn–Mn  3.72–3.72     1             -3.690   0.004
Mn–Mn  4.00–4.00     1             -4.544   0.004
Mn–Mn  4.38–4.38     1             -3.192   0.004
Mn–Mn  5.35–5.35     1             0.009    0.004
Mn–Mn  6.88–6.88     1             -0.004   0.004
Mn–Mn  7.35–7.35     3             -0.025   0.001
Mn–Mn  7.37–7.38     2             -0.008   0.003
Mn–Mn  7.40–7.40     1             -0.042   0.004
Mn–Mn  7.48–7.48     1             -0.001   0.004
Mn–Mn  7.78–7.79     2             -0.006   0.003
Mn–Mn  7.81–7.81     1             -0.001   0.004
Mn–Mn  7.86–7.86     1             0.006    0.004
Mn–Mn  7.89–7.89     1             -0.050   0.004

Our DFT code, HSE06, polymorph S24, the lowest order, run in supercell 110/020/001
Crystal: 30 atoms, lattice volume = 1038.589 Å³
Magnetization: 0.0000 μB (165.0000 up, 165.0000 down)
Absolute magnetization: 29.8082 μB (∫|ρ↑−ρ↓|, with the PAW one-centre terms)
E sigma→0 (E₀):  -131184.464350 eV

Our DFT code, HSE06, polymorph S24, a rival (uud in 100/010/001), run in supercell 110/020/001
Crystal: 30 atoms, lattice volume = 1038.589 Å³
Magnetization: 10.0000 μB (170.0000 up, 160.0000 down)
Absolute magnetization: 29.7633 μB (∫|ρ↑−ρ↓|, with the PAW one-centre terms)
E sigma→0 (E₀):  -131184.458323 eV

That rival above the lowest order, polymorph S24. It is the closest among the orders that fit one supercell with the lowest, kept their moments before the hybrid and differ from it in the fitted pairs' alignments. The hybrid's difference is rounded to a hundredth of a meV
functional  meV a primitive cell
r²SCAN+U    2.325
HSE06       3.010
other orders that lie below that rival in r²SCAN+U and weren't run in HSE06: 3, the nearest within 0.004 meV of the lowest

The lowest order after its own relaxation in r²SCAN+U+D4, polymorph S24. A supercell has its own k-mesh, so this energy doesn't compare with the primitive cell's
state         atoms  volume (Å³ an atom)  space group  E (eV)         gap (eV)  moments (μB)
lowest order  30     34.58                P1           -131328.86846  4.603     Mn +4.44,-4.34,-4.38,-4.44,+4.34,+4.38



Our DFT code, the lowest of the runs with spin–orbit coupling, polymorph S24. Fully relativistic potentials give this energy a zero of its own
Magnetization: |M| = 0.0000 μB,  M = (+0.0000, +0.0000, -0.0000) μB
E sigma→0 (E₀):  -130802.994995 eV
--- Hubbard shell moments (per corrected site; Tr N in electrons; μ in μ_B) ---
  shell 0 (Mn): Tr N=5.2130  μ_S=(+3.6023, -3.0784, +0.3894)  μ_L=(+0.0018, -0.0019, +0.0004)  μ=(+3.6042, -3.0803, +0.3898)
  shell 1 (Mn): Tr N=5.2356  μ_S=(-3.5762, +3.0560, -0.3866)  μ_L=(-0.0016, +0.0012, -0.0004)  μ=(-3.5777, +3.0573, -0.3870)
  shell 2 (Mn): Tr N=5.2234  μ_S=(-3.5893, +3.0672, -0.3880)  μ_L=(-0.0021, +0.0019, -0.0000)  μ=(-3.5914, +3.0691, -0.3880)
  shell 3 (Mn): Tr N=5.2130  μ_S=(-3.6023, +3.0784, -0.3894)  μ_L=(-0.0018, +0.0019, -0.0004)  μ=(-3.6042, +3.0803, -0.3898)
  shell 4 (Mn): Tr N=5.2356  μ_S=(+3.5762, -3.0560, +0.3866)  μ_L=(+0.0016, -0.0012, +0.0004)  μ=(+3.5777, -3.0573, +0.3870)
  (the other shells' lines are left out)

Our DFT code, high-frequency dielectric tensor by linear response in HSE06, polymorph S24, and the hybrid's share of exact exchange
  2.503   -0.031    0.012
 -0.031    2.545    0.025
  0.012    0.025    2.544
3 / trace = 3 / 7.592 = 0.395
Our DFT code warned that the k-mesh looks too coarse for this response.

On the structure relaxed in r2SCAN+EpsX+D4, polymorph S24 (30 atoms, P1, 33.946 Å³ an atom). The gaps are between the points of a coarse k-mesh, and so are upper limits
method and order                E (eV)         gap (eV)  net moment (μB)  moments (μB)
r2SCAN+EpsX+D4, lowest order    -131295.81717  7.394     0.0              Mn +4.48,-4.39,-4.43,-4.48,+4.39,+4.43
r2SCAN+EpsX+D4, parallel spins  -131295.7671   7.196     30.0             Mn +4.49,+4.40,+4.43,+4.49,+4.40,+4.43
HSE06+D4, lowest order          -131190.48239  5.035     0.0              Mn +4.40,-4.30,-4.34,-4.40,+4.30,+4.34

The lowest order's own cell after that relaxation, and its moments over 0.3 μB, polymorph S24
a =   3.2999   3.0242  -7.9831  (Å; length 9.152)
b =  -4.7126  -3.9819  -8.6092  (Å; length 10.592)
c =  -8.9986   7.5521  -0.5603  (Å; length 11.761)
element  fractional position   moment (μB)
Mn       0.2818 0.5970 0.3677  +4.48
Mn       0.0170 0.5916 0.1301  -4.39
Mn       0.6345 0.4056 0.6674  -4.43
Mn       0.7817 0.0970 0.8677  -4.48
Mn       0.5170 0.0916 0.6301  +4.39
Mn       0.1345 0.9056 0.1674  +4.43

### Limits

An order is the lowest only among the collinear ones that were tried, and on the one state of the open shells that they started from. Any temperature is for classical spins with fitted couplings. For an open f shell that isn't half filled, those leave out the shell's large anisotropy, and the temperature is no prediction.

## Thermal expansion and heat capacity of polymorph S24

The potential here is PET-MAD (pet-mad-s v1.6.0), an open one that learned r²SCAN and covers these elements. It has no spin–orbit coupling, and no bar covers that. Fr is given a mass of 223.02, and the heat and damage of radioactive decay are left out.

A harmonic crystal doesn't expand. A real one does because its frequencies change with strain, so that straining it can lower the phonons' free energy at the cost of some elastic energy. Two routes are taken. The first expands to first order about the static structure, which gives every direction. The second finds the least of the free energy over several volumes, which also gives the bulk modulus against temperature, but it keeps the static shape of the cell at each volume. Neither includes the change of frequency that the phonons' own amplitudes bring.

### Polymorph S24

The structure (P1, 15 atoms) was taken from DFT and relaxed again in PET-MAD, since phonons need a structure at rest in the forces that are used. Its volume went from 32.349 to 30.712 Å³ per atom, a change of −5.1%, and the furthest that an atom moved within the cell was 1.457 Å. The conventional cell is then a = 8.679, b = 7.085 and c = 9.217 Å, with α = 112.9°, β = 115.7° and γ = 90.1°.

The force constants come from moving each of the 15 atoms of the primitive cell by ±0.02 Å along three axes, in a supercell of 180 atoms whose shortest repeat is 18.4 Å. On a mesh of 12×10×10 wave vectors, which avoids Γ, the frequencies reach 11.77 THz and average 4.60 THz. The lowest is 0.09 THz, so none is imaginary.

The mesh's modes are spread as follows, per atom of the crystal. Each mode is divided among the elements by their shares of its kinetic energy.

| Frequency (THz) | All | Cl | Mn | Fr |
| --- | --- | --- | --- | --- |
| 0.00 to 0.39 | 0.0130 | 0.0030 | 0.0012 | 0.0088 |
| 0.39 to 0.78 | 0.1924 | 0.0308 | 0.0098 | 0.1519 |
| 0.78 to 1.18 | 0.2231 | 0.0472 | 0.0145 | 0.1614 |
| 1.18 to 1.57 | 0.2260 | 0.0501 | 0.0133 | 0.1626 |
| 1.57 to 1.96 | 0.1834 | 0.0828 | 0.0261 | 0.0746 |
| 1.96 to 2.35 | 0.1598 | 0.0994 | 0.0278 | 0.0326 |
| 2.35 to 2.75 | 0.0022 | 0.0014 | 0.0004 | 0.0004 |
| 2.75 to 3.14 | 0.1333 | 0.1264 | 0.0043 | 0.0027 |
| 3.14 to 3.53 | 0.0486 | 0.0454 | 0.0022 | 0.0010 |
| 3.53 to 3.92 | 0.1514 | 0.1457 | 0.0040 | 0.0016 |
| 3.92 to 4.32 | 0.0939 | 0.0902 | 0.0032 | 0.0004 |
| 4.32 to 4.71 | 0.1061 | 0.1010 | 0.0045 | 0.0006 |
| 4.71 to 5.10 | 0.1333 | 0.1184 | 0.0148 | 0.0002 |
| 5.10 to 5.49 | 0.2667 | 0.2421 | 0.0238 | 0.0007 |
| 5.49 to 5.89 | 0.0667 | 0.0513 | 0.0153 | 0.0001 |
| 5.89 to 6.28 | 0.1548 | 0.0901 | 0.0645 | 0.0001 |
| 6.28 to 6.67 | 0.1204 | 0.0724 | 0.0479 | 0.0001 |
| 6.67 to 7.06 | 0.0581 | 0.0531 | 0.0050 | 0.0001 |
| 7.46 to 7.85 | 0.2000 | 0.1440 | 0.0560 | 0.0001 |
| 8.24 to 8.63 | 0.1456 | 0.0892 | 0.0563 | 0.0000 |
| 8.63 to 9.02 | 0.0544 | 0.0385 | 0.0159 | 0.0000 |
| 9.02 to 9.42 | 0.1276 | 0.0537 | 0.0738 | 0.0001 |
| 9.42 to 9.81 | 0.0058 | 0.0023 | 0.0035 | 0.0000 |
| 10.59 to 10.99 | 0.0667 | 0.0107 | 0.0560 | 0.0000 |
| 11.38 to 11.77 | 0.0667 | 0.0108 | 0.0559 | 0.0000 |

#### Heat capacity and entropy

With x = hν/kT, a mode adds k·x²eˣ/(eˣ − 1)² to the heat capacity, k[x/(eˣ − 1) − ln(1 − e⁻ˣ)] to the entropy, and hν/2 + kT ln(1 − e⁻ˣ) to the free energy. These are averaged over the mesh, and given per atom. The mean square frequency is 30.09 THz², which corresponds to a Debye temperature of (h/k)·√(5⟨ν²⟩/3) = 340 K.

| T (K) | Free energy (meV) | Energy (meV) | Entropy (k) | Cv (k) | Cv (J/(g K)) |
| --- | --- | --- | --- | --- | --- |
| 0 | 28.56 | 28.56 | 0.0000 | 0.0000 | 0.0000 |
| 30 | 28.02 | 29.46 | 0.5544 | 0.7597 | 0.0822 |
| 40 | 27.44 | 30.21 | 0.8040 | 0.9832 | 0.1064 |
| 50 | 26.64 | 31.15 | 1.0462 | 1.1927 | 0.1290 |
| 75 | 23.76 | 34.23 | 1.6201 | 1.6521 | 0.1787 |
| 100 | 19.69 | 38.18 | 2.1456 | 1.9991 | 0.2163 |
| 125 | 14.55 | 42.77 | 2.6199 | 2.2463 | 0.2430 |
| 150 | 8.44 | 47.81 | 3.0457 | 2.4204 | 0.2618 |
| 200 | −6.31 | 58.75 | 3.7747 | 2.6347 | 0.2850 |
| 250 | −23.91 | 70.38 | 4.3764 | 2.7522 | 0.2977 |
| 300 | −43.89 | 82.40 | 4.8849 | 2.8221 | 0.3053 |
| 350 | −65.90 | 94.66 | 5.3235 | 2.8666 | 0.3101 |
| 400 | −89.68 | 107.08 | 5.7084 | 2.8964 | 0.3133 |
| 450 | −115.03 | 119.61 | 6.0508 | 2.9174 | 0.3156 |
| 500 | −141.78 | 132.21 | 6.3590 | 2.9326 | 0.3172 |
| 600 | −198.95 | 157.58 | 6.8956 | 2.9527 | 0.3194 |
| 700 | −260.39 | 183.08 | 7.3518 | 2.9651 | 0.3207 |
| 800 | −325.49 | 208.67 | 7.7483 | 2.9731 | 0.3216 |
| 900 | −393.80 | 234.31 | 8.0988 | 2.9787 | 0.3222 |
| 1000 | −464.96 | 260.00 | 8.4128 | 2.9827 | 0.3227 |

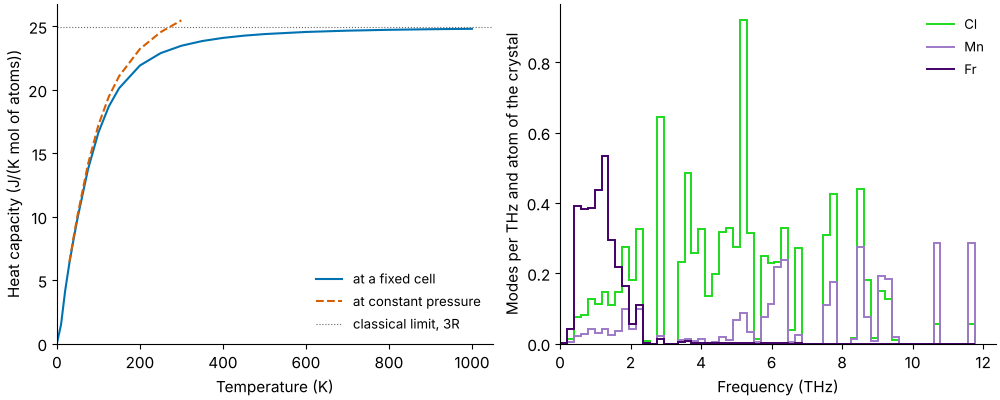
The lattice's heat capacity in S24 (left), and the density of the phonons from which it comes, divided among the elements by their shares of each mode's kinetic energy (right). The curve at constant pressure ends before the strain from warming passes 1.7% in the mean or 3% in one direction.

#### Stiffness

The cell was strained by ±0.6% in each of the six Voigt directions, with shears as engineering strains, and its atoms were relaxed each time. x, y and z are the Cartesian axes in which the conventional cell's unit vectors are a = (0.001, −1.000, 0.009), b = (−1.000, 0.001, 0.006), c = (0.384, 0.426, −0.819). Stresses are in GPa, and positive in tension.

| Strain | xx | yy | zz | yz | xz | xy | Energy (meV/atom) | Largest shift (Å) |
| --- | --- | --- | --- | --- | --- | --- | --- | --- |
| +xx | 0.142 | 0.043 | 0.066 | −0.004 | −0.002 | −0.001 | 0.083 | 0.011 |
| −xx | −0.155 | −0.052 | −0.069 | 0.004 | 0.002 | −0.001 | 0.089 | 0.010 |
| +yy | 0.045 | 0.134 | 0.053 | 0.017 | −0.004 | −0.008 | 0.080 | 0.019 |
| −yy | −0.044 | −0.193 | −0.056 | −0.010 | 0.005 | −0.004 | 0.108 | 0.017 |
| +zz | 0.073 | 0.043 | 0.141 | −0.005 | −0.002 | 0.002 | 0.095 | 0.031 |
| −zz | −0.070 | −0.058 | −0.185 | 0.004 | −0.001 | −0.001 | 0.106 | 0.018 |
| +yz | −0.004 | 0.011 | −0.005 | 0.052 | −0.002 | 0.002 | 0.031 | 0.011 |
| −yz | 0.004 | −0.015 | 0.005 | −0.052 | 0.001 | −0.001 | 0.031 | 0.011 |
| +xz | −0.003 | −0.002 | 0.001 | −0.002 | 0.029 | −0.002 | 0.017 | 0.013 |
| −xz | 0.002 | 0.001 | 0.001 | 0.000 | −0.032 | 0.003 | 0.018 | 0.010 |
| +xy | −0.003 | −0.009 | 0.002 | 0.001 | −0.002 | 0.033 | 0.021 | 0.013 |
| −xy | −0.002 | −0.003 | 0.000 | −0.002 | 0.003 | −0.045 | 0.025 | 0.011 |

Each column of the stiffness is the difference between two such stresses over 0.012. So C₁₁ = (0.142 − (−0.155))/0.012 = 24.7 GPa. Making the matrix symmetric and giving it the relaxed structure's symmetry changes no entry by more than 0.4 GPa.

| C (GPa) | xx | yy | zz | yz | xz | xy |
| --- | --- | --- | --- | --- | --- | --- |
| xx | 24.7 | 7.7 | 11.6 | −0.6 | −0.3 | −0.1 |
| yy | 7.7 | 27.2 | 8.8 | 2.2 | −0.5 | −0.5 |
| zz | 11.6 | 8.8 | 27.2 | −0.8 | −0.1 | 0.2 |
| yz | −0.6 | 2.2 | −0.8 | 8.6 | −0.2 | 0.2 |
| xz | −0.3 | −0.5 | −0.1 | −0.2 | 5.0 | −0.5 |
| xy | −0.1 | −0.5 | 0.2 | 0.2 | −0.5 | 6.5 |

Its least eigenvalue is 4.9 GPa, so it resists every strain. Its inverse is the compliance S, and one over the sum of S's upper left nine entries is the static bulk modulus under even pressure, 14.9 GPa.

#### Grüneisen parameters

The force constants were calculated again in each of the twelve strained cells. A mode with eigenvector e and angular frequency ω then has γᵢ = −⟨e|∂D/∂εᵢ|e⟩/(2ω²) = −∂ln ω/∂εᵢ, where D is the dynamical matrix, and its volume parameter is the mean of γ along x, y and z. The optical modes at Γ are these. Modes within 0.005 THz share their mean. No separate long-range electric term is added to the phonons, so the splitting of longitudinal from transverse optical modes is missing at Γ and rough near it.

| Mode | THz | Mostly | γ xx | γ yy | γ zz | γ volume |
| --- | --- | --- | --- | --- | --- | --- |
| 4 | 0.46 | Fr 68% | 6.42 | 4.14 | 1.76 | 4.10 |
| 5 | 0.74 | Fr 90% | 4.63 | 4.46 | 6.07 | 5.06 |
| 6 | 1.04 | Fr 94% | 0.13 | 0.96 | 1.31 | 0.80 |
| 7 | 1.12 | Fr 64% | 3.10 | 6.73 | −0.99 | 2.95 |
| 8 | 1.27 | Fr 87% | 2.68 | 5.27 | 0.54 | 2.83 |
| 9 | 1.34 | Fr 87% | −0.73 | 3.13 | 7.41 | 3.27 |
| 10 | 1.47 | Fr 73% | 0.44 | 1.58 | −1.11 | 0.30 |
| 11 | 1.67 | Cl 48% | 0.49 | 8.18 | 5.23 | 4.63 |
| 12 | 1.81 | Cl 69% | 3.07 | 2.15 | −3.97 | 0.42 |
| 13 | 1.90 | Fr 42% | 1.64 | 3.87 | 3.03 | 2.84 |
| 14 | 2.21 | Cl 55% | 2.73 | 3.39 | 0.27 | 2.13 |
| 15 | 2.28 | Cl 64% | 1.20 | 2.47 | 2.03 | 1.90 |
| 16 | 2.81 | Cl 97% | 0.22 | 1.69 | 1.29 | 1.07 |
| 17 | 2.88 | Cl 94% | −0.27 | −0.16 | 2.99 | 0.85 |
| 18 | 3.43 | Cl 93% | 2.28 | −1.01 | 1.98 | 1.08 |
| 19 | 3.52 | Cl 95% | 2.33 | 0.87 | 1.23 | 1.47 |
| 20 | 3.74 | Cl 96% | 2.67 | 0.53 | 0.39 | 1.20 |
| 21 | 4.03 | Cl 96% | 2.54 | −3.52 | 2.23 | 0.42 |
| 22 | 4.27 | Cl 97% | 0.75 | −0.12 | 0.51 | 0.38 |
| 23 | 4.60 | Cl 95% | 0.78 | −0.80 | 2.06 | 0.68 |
| 24 | 4.84 | Cl 97% | 0.68 | 1.07 | 0.52 | 0.76 |
| 25 | 5.08 | Cl 79% | 0.19 | −0.05 | 0.46 | 0.20 |
| 26 | 5.14 | Cl 91% | 0.17 | 1.01 | 0.39 | 0.52 |
| 27 | 5.19 | Cl 88% | −0.72 | 2.15 | −0.06 | 0.46 |
| 28 | 5.26 | Cl 90% | 0.66 | −0.36 | 0.42 | 0.24 |
| 29 | 5.45 | Cl 92% | −0.01 | 1.16 | 0.37 | 0.51 |
| 30 | 5.72 | Cl 79% | 0.06 | −0.03 | 0.09 | 0.04 |
| 31 | 5.93 | Cl 68% | 0.31 | 0.45 | 0.37 | 0.37 |
| 32 | 6.24 | Mn 60% | 0.73 | 1.07 | −0.27 | 0.51 |
| 33 | 6.31 | Mn 60% | 0.26 | 0.17 | 0.57 | 0.33 |
| 34 | 6.49 | Cl 85% | 0.36 | 0.67 | 0.49 | 0.51 |
| 35 | 6.84 | Cl 93% | 0.44 | 0.24 | 0.71 | 0.46 |
| 36 | 7.58 | Cl 74% | 0.49 | 0.24 | 0.39 | 0.37 |
| 37 | 7.63 | Cl 62% | −0.18 | 0.92 | 0.06 | 0.27 |
| 38 | 7.71 | Cl 81% | 0.21 | −0.46 | −0.10 | −0.12 |
| 39 | 8.39 | Mn 50% | 0.27 | 0.17 | 0.55 | 0.33 |
| 40 | 8.54 | Cl 51% | 0.19 | 0.19 | −0.08 | 0.10 |
| 41 | 8.70 | Cl 88% | 0.65 | 0.31 | 0.65 | 0.54 |
| 42 | 9.05 | Mn 55% | 0.38 | 0.09 | 0.31 | 0.26 |
| 43 | 9.29 | Mn 65% | 0.35 | −0.74 | −0.21 | −0.20 |
| 44 | 10.73 | Mn 84% | 0.20 | 0.11 | −0.32 | 0.00 |
| 45 | 11.60 | Mn 83% | 0.14 | −0.29 | −0.47 | −0.21 |

Over the whole mesh, with the branches numbered by frequency at each wave vector:

| Branch | Range (THz) | Mean γ | Its standard deviation | Heat capacity at 300 K (k) | Mostly |
| --- | --- | --- | --- | --- | --- |
| 1 | 0.09 to 0.59 | 6.48 | 3.56 | 0.998 | Fr 81% |
| 2 | 0.11 to 0.67 | 4.30 | 2.12 | 0.999 | Fr 85% |
| 3 | 0.20 to 0.86 | 4.85 | 2.03 | 0.999 | Fr 69% |
| 4 | 0.46 to 0.95 | 3.74 | 1.55 | 0.999 | Fr 69% |
| 5 | 0.74 to 1.04 | 3.76 | 1.55 | 0.998 | Fr 70% |
| 6 | 0.93 to 1.19 | 2.27 | 0.84 | 0.998 | Fr 80% |
| 7 | 1.07 to 1.28 | 2.50 | 1.00 | 0.997 | Fr 72% |
| 8 | 1.15 to 1.41 | 2.41 | 0.65 | 0.997 | Fr 75% |
| 9 | 1.25 to 1.48 | 2.23 | 0.82 | 0.996 | Fr 74% |
| 10 | 1.34 to 1.66 | 2.27 | 0.78 | 0.995 | Fr 66% |
| 11 | 1.58 to 1.77 | 2.59 | 0.71 | 0.994 | Fr 52% |
| 12 | 1.76 to 1.91 | 2.25 | 0.59 | 0.993 | Cl 45% |
| 13 | 1.85 to 2.01 | 1.70 | 0.43 | 0.992 | Cl 66% |
| 14 | 2.04 to 2.22 | 1.52 | 0.28 | 0.990 | Cl 59% |
| 15 | 2.16 to 2.37 | 2.07 | 0.27 | 0.989 | Cl 62% |
| 16 | 2.78 to 2.88 | 0.96 | 0.20 | 0.983 | Cl 95% |
| 17 | 2.84 to 2.93 | 1.03 | 0.16 | 0.982 | Cl 94% |
| 18 | 3.44 to 3.58 | 1.25 | 0.12 | 0.974 | Cl 94% |
| 19 | 3.52 to 3.75 | 1.45 | 0.09 | 0.972 | Cl 97% |
| 20 | 3.66 to 3.82 | 0.91 | 0.12 | 0.970 | Cl 96% |
| 21 | 3.98 to 4.07 | 0.58 | 0.09 | 0.966 | Cl 96% |
| 22 | 4.27 to 4.39 | 0.51 | 0.11 | 0.961 | Cl 98% |
| 23 | 4.58 to 4.64 | 0.69 | 0.03 | 0.956 | Cl 94% |
| 24 | 4.82 to 4.84 | 0.76 | 0.03 | 0.952 | Cl 97% |
| 25 | 4.92 to 5.08 | −0.15 | 0.22 | 0.948 | Cl 81% |
| 26 | 5.13 to 5.16 | 0.57 | 0.08 | 0.945 | Cl 93% |
| 27 | 5.18 to 5.25 | 0.47 | 0.07 | 0.944 | Cl 89% |
| 28 | 5.25 to 5.30 | 0.39 | 0.08 | 0.943 | Cl 91% |
| 29 | 5.41 to 5.46 | 0.54 | 0.06 | 0.939 | Cl 90% |
| 30 | 5.68 to 5.80 | 0.12 | 0.08 | 0.933 | Cl 77% |
| 31 | 5.93 to 5.99 | 0.37 | 0.06 | 0.928 | Cl 67% |
| 32 | 6.19 to 6.27 | 0.54 | 0.03 | 0.921 | Mn 50% |
| 33 | 6.24 to 6.32 | 0.37 | 0.11 | 0.920 | Cl 50% |
| 34 | 6.30 to 6.48 | 0.43 | 0.12 | 0.918 | Cl 65% |
| 35 | 6.65 to 6.84 | 0.43 | 0.03 | 0.909 | Cl 91% |
| 36 | 7.58 to 7.61 | 0.38 | 0.06 | 0.886 | Cl 73% |
| 37 | 7.63 to 7.71 | −0.20 | 0.19 | 0.884 | Cl 73% |
| 38 | 7.69 to 7.82 | 0.29 | 0.15 | 0.881 | Cl 70% |
| 39 | 8.40 to 8.55 | 0.34 | 0.10 | 0.859 | Cl 59% |
| 40 | 8.53 to 8.63 | 0.26 | 0.13 | 0.857 | Cl 64% |
| 41 | 8.60 to 8.88 | 0.37 | 0.11 | 0.853 | Cl 69% |
| 42 | 9.04 to 9.23 | 0.14 | 0.18 | 0.839 | Mn 56% |
| 43 | 9.21 to 9.52 | −0.02 | 0.16 | 0.834 | Mn 60% |
| 44 | 10.63 to 10.75 | 0.00 | 0.01 | 0.788 | Mn 84% |
| 45 | 11.61 to 11.77 | −0.21 | 0.01 | 0.753 | Mn 84% |

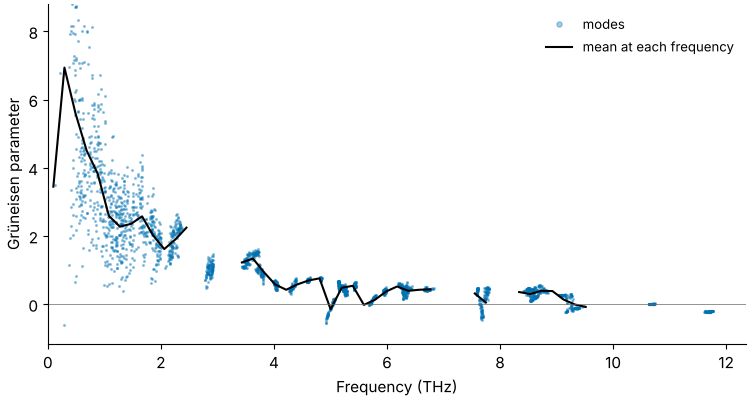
The volume Grüneisen parameters of 2,500 modes of S24 picked at random from the mesh, of which 13 lie outside the plot. A positive one softens as the crystal swells. Modes with a negative one hold 8.0% of the heat capacity at 300 K.

#### Expansion to first order

Warming at a fixed cell builds up a thermal pressure, positive in compression, whose slope with temperature is Σ c·γᵢ/V over the modes, where c is a mode's heat capacity. Letting the cell yield turns that into α = S·Σ c·γ/V. At 300 K, Cv = 2.8221 k per atom and V = 30.712 Å³ per atom, so Cv/V = 1.2687 MPa/K.

| Direction | γ, weighted by heat capacity | Thermal pressure's slope (MPa/K) | α (10⁻⁶/K) |
| --- | --- | --- | --- |
| xx | 1.122 | 1.424 | 28.19 |
| yy | 1.892 | 2.400 | 83.75 |
| zz | 1.074 | 1.363 | 9.61 |
| yz | −0.170 | −0.216 | −41.75 |
| xz | 0.481 | 0.611 | 134.84 |
| xy | 0.208 | 0.264 | 57.73 |

The first three add up to a volume coefficient of 121.6×10⁻⁶/K, and the shears are engineering strains. The tensor's principal values are −57.7, 81.4, 97.9×10⁻⁶/K. Zero-point motion alone swells the static cell by 0.57% in volume. The heat capacity at constant pressure adds T·V·α·C·α, which is 0.2408 k per atom at 300 K.

| T (K) | γ = αBV/Cv | α along a (10⁻⁶/K) | along b | along c | α volume | Volume over the static one (%) | Cp (J/(K mol of atoms)) |
| --- | --- | --- | --- | --- | --- | --- | --- |
| 30 | 3.246 | 61.34 | 10.70 | 1.62 | 74.30 | 0.691 | 6.416 |
| 40 | 2.884 | 69.16 | 13.17 | 2.34 | 85.42 | 0.771 | 8.339 |
| 50 | 2.590 | 73.52 | 15.37 | 3.05 | 93.08 | 0.860 | 10.148 |
| 75 | 2.104 | 78.73 | 19.44 | 4.60 | 104.73 | 1.109 | 14.143 |
| 100 | 1.843 | 81.01 | 22.00 | 5.65 | 111.02 | 1.380 | 17.209 |
| 125 | 1.695 | 82.20 | 23.67 | 6.31 | 114.70 | 1.662 | 19.445 |
| 150 | 1.605 | 82.89 | 24.80 | 6.71 | 117.00 | 1.952 | 21.073 |
| 200 | 1.506 | 83.58 | 26.17 | 7.13 | 119.55 | 2.544 | 23.210 |
| 250 | 1.457 | 83.91 | 26.91 | 7.33 | 120.83 | 3.145 | 24.538 |
| 300 | 1.430 | 84.08 | 27.35 | 7.43 | 121.55 | 3.752 | 25.467 |

Under 30 K the mesh is too coarse for the few modes that count. By 350 K the strain from warming has passed 1.7% in the mean or 3% in one direction, and a theory of first order gives no value.

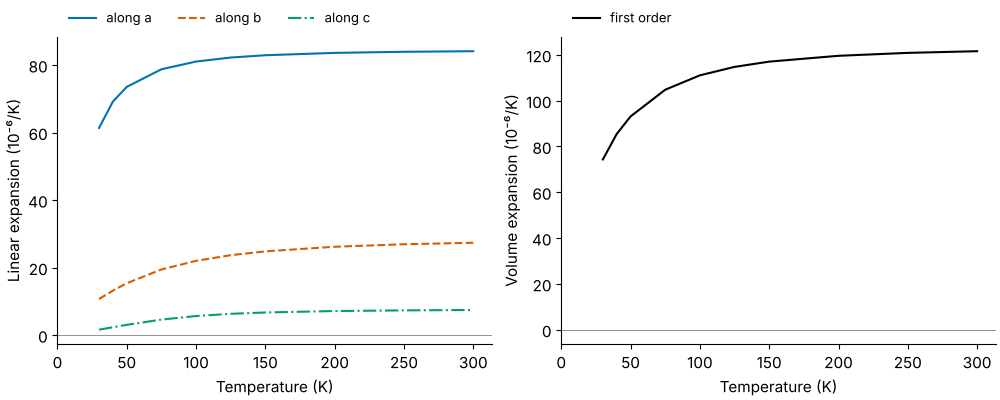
The coefficients of thermal expansion of S24, along the conventional cell's axes to first order (left) and of its volume (right). The first-order curves end before the strain from warming passes 1.7% in the mean or 3% in one direction.

#### The quasi-harmonic approximation over volume

At each of these volumes the cell's shape and the atoms were relaxed in the static potential, and the phonons were calculated again. Energies are in meV per atom, the static one being measured from the static minimum.

| Change (%) | Volume (Å³/atom) | Static energy | Static pressure (GPa) | Lowest mode (THz) | Mean (THz) | Phonons' free energy at 0 K | 300 K | 600 K | 900 K | In the fit |
| --- | --- | --- | --- | --- | --- | --- | --- | --- | --- | --- |
| −3.5 | 29.637 | 2.01 | 0.629 | 0.10 | 4.710 | 29.22 | −40.54 | −192.37 | −383.95 | no |
| −2.0 | 30.097 | 0.63 | 0.338 | 0.10 | 4.672 | 28.98 | −41.66 | −194.57 | −387.24 | no |
| −1.0 | 30.404 | 0.15 | 0.161 | 0.10 | 4.641 | 28.79 | −42.60 | −196.41 | −390.00 | no |
| 0.0 | 30.712 | 0.00 | 0.000 | 0.09 | 4.604 | 28.56 | −43.89 | −198.95 | −393.80 | no |
| 1.0 | 31.019 | 0.14 | −0.133 | 0.16i | 4.576 | 28.39 | −45.25 | −201.61 | −397.74 | no |
| 2.0 | 31.326 | 0.51 | −0.256 | 0.10 | 4.578 | 28.40 | −44.96 | −201.09 | −396.99 | no |
| 3.5 | 31.786 | 1.49 | −0.422 | 0.09 | 4.552 | 28.24 | −46.34 | −203.82 | −401.08 | no |
| 5.0 | 32.247 | 2.90 | −0.546 | 0.09 | 4.535 | 28.13 | −47.05 | −205.23 | −403.19 | no |
| 7.0 | 32.861 | 5.28 | −0.690 | 0.09 | 4.523 | 28.06 | −47.40 | −205.91 | −404.21 | no |
| 9.5 | 33.629 | 8.92 | −0.824 | 0.08 | 4.533 | 28.12 | −46.53 | −204.18 | −401.62 | no |

Modes that are imaginary or under 0.1 THz are left out of the sums, and take their entropy with them. So the fit uses the longest run of volumes round the static one in which a real lowest mode keeps a third of its frequency, the share that is left out changes by under 0.05%, the cell relaxed, and the results lie on smooth curves.

Fewer than five volumes remain, or the least free energy lies outside them even at 0 K, so this route gives no value.

#### Error bars

The first-order calculation was repeated with a supercell of 75 atoms, a mesh of 8×8×8 and strains of ±1.0%. Its lowest mode is 0.12 THz. At 300 K the two runs give the following.

| Run | α along a (10⁻⁶/K) | along b | along c | α volume | γ = αBV/Cv | Static B (GPa) | Cp (J/(K mol of atoms)) | Entropy (J/(K mol of atoms)) |
| --- | --- | --- | --- | --- | --- | --- | --- | --- |
| Main | 84.08 | 27.35 | 7.43 | 121.55 | 1.43 | 14.92 | 25.47 | 40.62 |
| Repeated | 48.58 | 68.89 | −60.39 | 57.51 | 0.68 | 15.08 | 25.07 | 40.70 |

| Value | Source | Arithmetic | Change |
| --- | --- | --- | --- |
| Volume expansion, first order (10⁻⁶/K) | supercell, mesh and strain | 57.51 − 121.55 | −64.04 |
| Grüneisen parameter, αBV/Cv | supercell, mesh and strain | 0.68 − 1.43 | −0.75 |
| Cp (J/(K mol of atoms)) | supercell, mesh and strain | 25.07 − 25.47 | −0.40 |
| Cp (J/(K mol of atoms)) | the expansion's bar | 2 × 64.04/236.94 × 2.00, which is Cp − Cv; 236.94 is the sum of the principal expansions without their signs | 1.08 |
| Vibrational entropy (J/(K mol of atoms)) | supercell, mesh and strain | 40.70 − 40.62 | 0.08 |
| Static bulk modulus (GPa) | supercell, mesh and strain | 15.08 − 14.92 | 0.16 |

A value's bar is the root of the sum of the squares of its changes, and at least one in the last place that is printed.

### The polymorph's values

| At 300 K | Value | Error bar | The bar covers |
| --- | --- | --- | --- |
| Volume expansion, first order (10⁻⁶/K) | 121.6 | ±64.0 | supercell, mesh and strain |
| Grüneisen parameter, αBV/Cv | 1.43 | ±0.75 | supercell, mesh and strain |
| Cp (J/(K mol of atoms)) | 25.47 | ±1.15 | supercell, mesh and strain; the expansion's bar |
| Vibrational entropy (J/(K mol of atoms)) | 40.62 | ±0.08 | supercell, mesh and strain |
| Static bulk modulus (GPa) | 14.9 | ±0.2 | supercell, mesh and strain |
| Cp (J/(g K)) | 0.331 | ±0.015 | supercell, mesh and strain; the expansion's bar |
| Debye temperature of the hot limit, from the mean square frequency (K) | 340 | not calculated | nothing |

The linear expansion of S24 at 300 K, to first order and in 10⁻⁶/K, is:

| Run | Along a | Along b | Along c | Least principal value | Middle | Greatest |
| --- | --- | --- | --- | --- | --- | --- |
| Main | 84.1 | 27.3 | 7.4 | −57.7 | 81.4 | 97.9 |
| Repeated with other settings | 48.6 | 68.9 | −60.4 | −94.5 | 49.1 | 102.9 |

As a test, six supercells were drawn from the harmonic phonons' own distribution of displacements, with zero-point motion. This is the rms force that the harmonic constants miss in them, as a share of the whole, at the first of 100, 300 and 600 K where it passes 40%. A large share need not shift an element's mean frequency much.

| T (K) | All atoms of S24 | Cl | Mn | Fr |
| --- | --- | --- | --- | --- |
| 100 | 30% | 29% | 29% | 53% |
| 300 | 58% | 57% | 38% | 84% |

No bar covers anharmonicity beyond the quasi-harmonic level or the functional's error. For S24 the route over volume gave too little to compare with, so the expansion's bar lacks the two theories' difference, which may be its largest part. For these phonons DFT's structure of S24 was relaxed afresh in PET-MAD, which changed it by −5.1% in volume and up to 1.46 Å in an atom's place. The phonons are those of the result, which can differ from the search's structure too. The potential has no spins, so magnetic order, its heat capacity and its coupling to the lattice are left out. In S24 58% of the rms force at 300 K isn't harmonic, so its values at that temperature and above are rough. For Fr in S24 53% of the rms force isn't harmonic at 100 K, so that element's motion is rough from there. No separate long-range electric term is added to the phonons, so the splitting of longitudinal from transverse optical modes is missing at Γ and rough near it. Values above room temperature assume that the phase survives.



## Powder patterns and thermal motion of polymorph S24

DFT here is VASP in r²SCAN+rVV10.

The potential here is PET-MAD (pet-mad-s v1.6.0), an open one that learned r²SCAN and covers these elements. It has no spin–orbit coupling, and no bar covers that. Fr is given a mass of 223.02, and the heat and damage of radioactive decay are left out.

A powder pattern is how a laboratory would recognise the phase. The lines' places follow from the cell by Bragg's law, λ = 2d sin θ, and their strengths from the structure factor F = Σ f·exp(−2π² g·U·g)·exp(2πi g·r), summed over the atoms. Here g is the reciprocal vector of length 1/d, r an atom's place, U its tensor of mean square displacements, and f its scattering strength. For X-rays f starts at the atomic number and falls with sin θ/λ, and for neutrons it's a fixed length, which doesn't grow with the atomic number. Both come from standard tables for neutral, natural atoms. The wavelength is set to λ = 1.5406 Å (copper Kα₁) throughout.

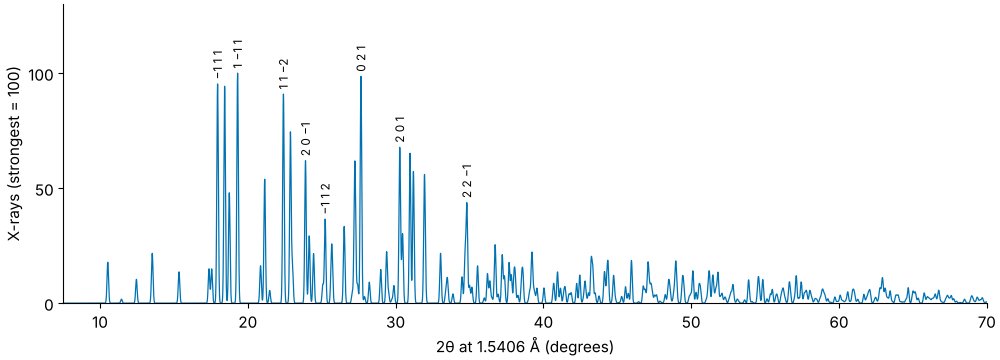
The calculated powder pattern of S24, for X-rays. Lines are given a full width of 0.12°, and some strong peaks are labelled, in the conventional cell of S24, by the reflection that adds the most at their top.

### Polymorph S24

DFT's static cell, in P1, has a = 7.359, b = 7.913 and c = 9.042 Å, with α = 103.2°, β = 105.0° and γ = 97.4°. The thermal strain comes from PET-MAD's phonons in twelve strained cells. To first order it is the elastic compliance times Σ E·γ/V, where E is a mode's energy with its zero-point part, γ its Grüneisen tensor and V the volume. At 300 K that gives 2.35%, 1.19% and −0.08% along a, b and c. The cell then has a = 7.532, b = 8.009 and c = 9.037 Å, with α = 101.5°, β = 106.7° and γ = 96.5°, which is 3.7% larger in volume. The fractional coordinates are left as DFT's.

#### Thermal motion

An atom of mass m has U = Σ E·e·e*/(m·ω²), averaged over the mesh's wave vectors and summed over the branches, where E is a mode's energy with its zero-point part and e the atom's part of its eigenvector. These come from PET-MAD's harmonic phonons, on a mesh of 12×10×10. A finite mesh misses a little of the longest waves' motion. At 300 K the distinct sites have the following, in Å², with B = 8π²U for the mean.

| Element and Wyckoff letter | x | y | z | Least U | Middle | Greatest | Mean U | B |
| --- | --- | --- | --- | --- | --- | --- | --- | --- |
| Cl a | 0.4565 | 0.2497 | 0.0323 | 0.0165 | 0.0283 | 0.0434 | 0.0294 | 2.32 |
| Cl a | 0.0993 | 0.0867 | 0.6582 | 0.0172 | 0.0216 | 0.0341 | 0.0243 | 1.92 |
| Cl a | 0.9242 | 0.2777 | 0.2566 | 0.0174 | 0.0578 | 0.1467 | 0.0739 | 5.84 |
| Cl a | 0.1784 | 0.6613 | 0.6821 | 0.0173 | 0.0208 | 0.0320 | 0.0234 | 1.85 |
| Cl a | 0.3413 | 0.6905 | 0.3450 | 0.0160 | 0.0266 | 0.0415 | 0.0280 | 2.21 |
| Cl a | 0.5025 | 0.8323 | 0.0419 | 0.0168 | 0.0281 | 0.0413 | 0.0287 | 2.27 |
| Cl a | 0.6808 | 0.5341 | 0.6556 | 0.0171 | 0.0365 | 0.0371 | 0.0302 | 2.39 |
| Cl a | 0.0069 | 0.9109 | 0.0112 | 0.0164 | 0.0263 | 0.0291 | 0.0239 | 1.89 |
| Cl a | 0.6255 | 0.0259 | 0.7352 | 0.0176 | 0.0374 | 0.0411 | 0.0320 | 2.53 |
| Mn a | 0.2373 | 0.9666 | 0.8676 | 0.0150 | 0.0164 | 0.0173 | 0.0162 | 1.28 |
| Mn a | 0.4671 | 0.7188 | 0.6184 | 0.0145 | 0.0183 | 0.0189 | 0.0173 | 1.36 |
| Mn a | 0.7244 | 0.0701 | 0.0263 | 0.0155 | 0.0182 | 0.0297 | 0.0212 | 1.67 |
| Fr a | 0.0551 | 0.4521 | 0.9450 | 0.0256 | 0.0280 | 0.0365 | 0.0300 | 2.37 |
| Fr a | 0.8325 | 0.7102 | 0.3490 | 0.0233 | 0.0790 | 0.0918 | 0.0647 | 5.11 |
| Fr a | 0.3733 | 0.1581 | 0.3862 | 0.0198 | 0.0225 | 0.0461 | 0.0295 | 2.33 |

| T (K) | Mean U of Cl | Mean U of Mn | Mean U of Fr |
| --- | --- | --- | --- |
| 0 | 0.0043 | 0.0022 | 0.0024 |
| 100 | 0.0118 | 0.0066 | 0.0140 |
| 200 | 0.0221 | 0.0123 | 0.0277 |
| 300 | 0.0327 | 0.0182 | 0.0414 |
| 400 | 0.0433 | 0.0242 | 0.0552 |
| 600 | 0.0648 | 0.0361 | 0.0827 |
| 900 | 0.0970 | 0.0540 | 0.1241 |

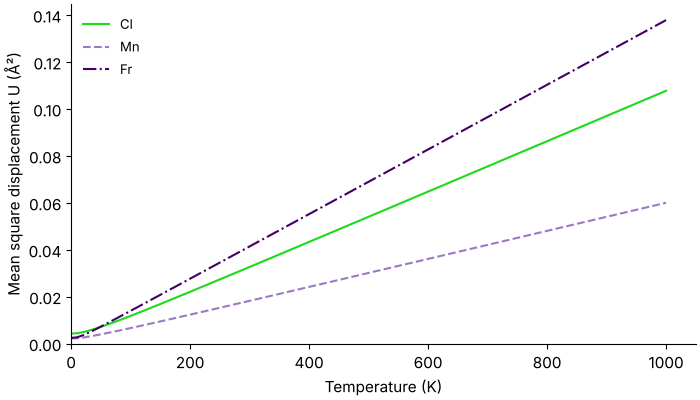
The harmonic mean square displacement along one direction in S24, averaged over directions and over each element's atoms. What remains at 0 K is zero-point motion.

#### The strongest X-ray line, worked through

For 1 −1 1, d = 4.5929 Å, so 2θ = 19.31° and sin θ/λ = 0.1089 per Å. Each element's sum is over its atoms in the calculated cell of 15, and holds their phases and thermal factors.

| Element | f (electrons) | Sum, real part | Imaginary part |
| --- | --- | --- | --- |
| Cl | 14.96 | 2.000 | 0.013 |
| Mn | 22.28 | −0.435 | 0.594 |
| Fr | 80.91 | −2.639 | −0.693 |

Adding f times each sum gives |F| = 197.9 electrons. The line's strength is |F|² times the number of equivalent reflections, 2, times the Lorentz and polarisation factor (1 + cos²2θ)/(sin²θ·cos θ) = 68.2.

#### Lines

From 2θ = 3.1° to 70°, 294 distinct reflections reach 1% of the strongest for X-rays. These are the 150 strongest. Reflections that overlap are listed apart.

| h k l | d (Å) | 2θ (°) | Equivalents | X-ray F (electrons) | X-ray strength (strongest = 100) |
| --- | --- | --- | --- | --- | --- |
| 0 0 1 | 8.3972 | 10.53 | 2 | 45.0 | 17.8 |
| 1 0 0 | 7.0963 | 12.46 | 2 | 40.7 | 10.4 |
| 1 0 −1 | 6.5413 | 13.53 | 2 | 53.6 | 15.2 |
| 0 1 −1 | 6.5272 | 13.56 | 2 | 37.1 | 7.3 |
| 1 −1 0 | 5.7693 | 15.35 | 2 | 57.7 | 13.6 |
| 0 1 1 | 5.0998 | 17.37 | 2 | 68.6 | 14.9 |
| 1 1 −1 | 5.0472 | 17.56 | 2 | 69.3 | 14.9 |
| −1 1 1 | 4.9359 | 17.96 | 2 | 179.3 | 95.4 |
| 1 1 0 | 4.8095 | 18.43 | 2 | 183.3 | 94.4 |
| 1 0 1 | 4.7294 | 18.75 | 2 | 133.0 | 48.0 |
| 1 −1 1 | 4.5929 | 19.31 | 2 | 197.9 | 100.0 |
| 1 0 −2 | 4.2545 | 20.86 | 2 | 86.5 | 16.3 |
| 0 0 2 | 4.1986 | 21.14 | 2 | 159.6 | 53.9 |
| 0 1 −2 | 4.1335 | 21.48 | 2 | 51.9 | 5.5 |
| 1 1 −2 | 3.9639 | 22.41 | 2 | 220.2 | 90.9 |
| 0 2 −1 | 3.8831 | 22.88 | 2 | 203.2 | 74.1 |
| 0 2 0 | 3.8600 | 23.02 | 2 | 96.7 | 16.6 |
| 2 0 −1 | 3.7196 | 23.90 | 2 | 194.4 | 61.9 |
| 1 −2 0 | 3.6813 | 24.16 | 2 | 135.1 | 29.2 |
| 1 1 1 | 3.6377 | 24.45 | 2 | 117.4 | 21.5 |
| 2 0 0 | 3.5481 | 25.08 | 2 | 73.2 | 7.9 |
| −1 1 2 | 3.5265 | 25.23 | 2 | 157.9 | 36.5 |
| 2 −1 0 | 3.4705 | 25.65 | 2 | 96.0 | 13.0 |
| −2 1 1 | 3.4636 | 25.70 | 2 | 104.5 | 15.4 |
| 0 1 2 | 3.3618 | 26.49 | 2 | 53.9 | 3.8 |
| 1 2 −1 | 3.3577 | 26.52 | 2 | 151.4 | 30.2 |
| −1 2 1 | 3.2919 | 27.06 | 2 | 56.9 | 4.1 |
| 1 −1 2 | 3.2768 | 27.19 | 2 | 87.5 | 9.6 |
| 2 0 −2 | 3.2706 | 27.24 | 2 | 203.6 | 51.6 |
| 0 2 −2 | 3.2636 | 27.30 | 2 | 86.6 | 9.3 |
| 2 1 −1 | 3.2486 | 27.43 | 2 | 79.7 | 7.8 |
| 0 2 1 | 3.2229 | 27.66 | 2 | 286.2 | 98.6 |
| 1 2 0 | 3.1597 | 28.22 | 2 | 89.0 | 9.1 |
| 1 2 −2 | 3.0774 | 28.99 | 2 | 116.0 | 14.7 |
| 2 1 −2 | 3.0363 | 29.39 | 2 | 144.7 | 22.2 |
| 2 1 0 | 3.0234 | 29.52 | 2 | 66.1 | 4.6 |
| −2 1 2 | 2.9873 | 29.89 | 2 | 86.3 | 7.6 |
| 2 0 1 | 2.9494 | 30.28 | 2 | 256.1 | 65.1 |
| 1 0 −3 | 2.9426 | 30.35 | 2 | 83.6 | 6.9 |
| 1 1 −3 | 2.9311 | 30.47 | 2 | 174.3 | 29.7 |
| 2 −2 0 | 2.8846 | 30.98 | 2 | 262.6 | 65.2 |
| 1 −2 2 | 2.8642 | 31.20 | 2 | 205.7 | 39.4 |
| 0 1 −3 | 2.8636 | 31.21 | 2 | 139.1 | 18.0 |
| 0 0 3 | 2.7991 | 31.95 | 2 | 229.7 | 46.7 |
| −2 2 1 | 2.7951 | 31.99 | 2 | 121.8 | 13.1 |
| 1 1 2 | 2.7089 | 33.04 | 2 | 162.3 | 21.7 |
| −1 2 2 | 2.6809 | 33.40 | 2 | 80.2 | 5.2 |
| 1 2 1 | 2.6727 | 33.50 | 2 | 114.3 | 10.4 |
| 2 0 −3 | 2.6439 | 33.88 | 2 | 70.6 | 3.9 |
| −1 1 3 | 2.5982 | 34.49 | 2 | 123.5 | 11.4 |
| 0 2 −3 | 2.5835 | 34.69 | 2 | 159.5 | 18.8 |
| 2 1 −3 | 2.5772 | 34.78 | 2 | 97.6 | 7.0 |
| 2 2 −1 | 2.5752 | 34.81 | 2 | 163.6 | 19.6 |
| 0 3 0 | 2.5733 | 34.84 | 2 | 115.7 | 9.8 |
| 1 −3 0 | 2.5727 | 34.85 | 2 | 108.6 | 8.6 |
| 2 1 1 | 2.5615 | 35.00 | 2 | 102.1 | 7.6 |
| 0 2 2 | 2.5499 | 35.17 | 2 | 93.8 | 6.3 |
| 2 2 −2 | 2.5236 | 35.54 | 2 | 152.1 | 16.2 |
| 0 3 −2 | 2.4784 | 36.22 | 2 | 137.8 | 12.8 |
| −2 2 2 | 2.4680 | 36.37 | 2 | 119.8 | 9.6 |
| 0 1 3 | 2.4479 | 36.68 | 2 | 73.8 | 3.6 |
| 1 −1 3 | 2.4454 | 36.72 | 2 | 107.2 | 7.5 |
| 2 −1 2 | 2.4438 | 36.75 | 2 | 159.4 | 16.6 |
| −2 1 3 | 2.4317 | 36.94 | 2 | 78.0 | 3.9 |
| 3 0 −2 | 2.4152 | 37.20 | 2 | 123.9 | 9.7 |
| 1 3 −1 | 2.4133 | 37.23 | 2 | 138.0 | 12.1 |
| 2 2 0 | 2.4048 | 37.36 | 2 | 135.4 | 11.5 |
| 3 −1 0 | 2.3855 | 37.68 | 2 | 168.5 | 17.5 |
| −1 3 1 | 2.3764 | 37.83 | 2 | 140.9 | 12.1 |
| 3 0 0 | 2.3654 | 38.01 | 2 | 111.3 | 7.5 |
| 2 0 2 | 2.3647 | 38.02 | 2 | 82.5 | 4.1 |
| 1 0 3 | 2.3603 | 38.10 | 2 | 128.9 | 10.0 |
| −3 1 2 | 2.3350 | 38.52 | 2 | 132.7 | 10.4 |
| 1 −3 2 | 2.3299 | 38.61 | 2 | 144.5 | 12.2 |
| 1 −2 3 | 2.3033 | 39.08 | 2 | 91.9 | 4.8 |
| 2 −2 2 | 2.2964 | 39.20 | 2 | 123.8 | 8.7 |
| 3 1 −1 | 2.2943 | 39.23 | 2 | 158.6 | 14.2 |
| 2 2 −3 | 2.2845 | 39.41 | 2 | 82.6 | 3.8 |
| 3 1 −2 | 2.2761 | 39.56 | 2 | 108.0 | 6.5 |
| 1 1 −4 | 2.2501 | 40.04 | 2 | 110.8 | 6.6 |
| −3 2 1 | 2.2171 | 40.66 | 2 | 83.5 | 3.6 |
| 2 −3 1 | 2.2144 | 40.71 | 2 | 107.2 | 6.0 |
| −2 3 1 | 2.2022 | 40.95 | 2 | 88.1 | 4.0 |
| 3 −2 0 | 2.2018 | 40.96 | 2 | 137.2 | 9.6 |
| 1 2 2 | 2.1917 | 41.15 | 2 | 113.3 | 6.5 |
| 3 0 −3 | 2.1804 | 41.38 | 2 | 91.4 | 4.2 |
| 0 3 −3 | 2.1757 | 41.47 | 2 | 111.8 | 6.2 |
| 3 1 0 | 2.1552 | 41.88 | 2 | 92.4 | 4.2 |
| 1 3 −3 | 2.1375 | 42.25 | 2 | 133.9 | 8.6 |
| 2 0 −4 | 2.1272 | 42.46 | 2 | 153.7 | 11.2 |
| 3 1 −3 | 2.1109 | 42.81 | 2 | 107.9 | 5.4 |
| 0 0 4 | 2.0993 | 43.05 | 2 | 99.0 | 4.5 |
| −2 2 3 | 2.0909 | 43.23 | 2 | 195.4 | 17.3 |
| −3 1 3 | 2.0860 | 43.34 | 2 | 177.6 | 14.2 |
| −1 3 2 | 2.0788 | 43.50 | 2 | 98.8 | 4.4 |
| 3 −2 1 | 2.0520 | 44.10 | 2 | 93.5 | 3.8 |
| 1 3 1 | 2.0499 | 44.14 | 2 | 158.3 | 10.9 |
| 0 2 3 | 2.0426 | 44.31 | 2 | 139.4 | 8.4 |
| 2 3 −1 | 2.0396 | 44.38 | 2 | 180.4 | 13.9 |
| −1 1 4 | 2.0235 | 44.75 | 2 | 166.7 | 11.7 |
| 3 2 −1 | 1.9897 | 45.55 | 2 | 103.2 | 4.3 |
| 1 −4 1 | 1.9732 | 45.96 | 2 | 216.6 | 18.6 |
| 0 4 −2 | 1.9415 | 46.75 | 2 | 134.5 | 6.9 |
| 2 −2 3 | 1.9357 | 46.90 | 2 | 111.2 | 4.7 |
| 0 4 0 | 1.9300 | 47.05 | 2 | 141.8 | 7.5 |
| 3 1 1 | 1.9282 | 47.09 | 2 | 169.7 | 10.8 |
| 1 −1 4 | 1.9257 | 47.16 | 2 | 102.2 | 3.9 |
| 2 0 3 | 1.9207 | 47.29 | 2 | 132.7 | 6.5 |
| 3 −1 2 | 1.8848 | 48.24 | 2 | 102.2 | 3.7 |
| 1 −2 4 | 1.8783 | 48.42 | 2 | 107.6 | 4.1 |
| 3 1 −4 | 1.8758 | 48.49 | 2 | 144.7 | 7.3 |
| 0 3 −4 | 1.8632 | 48.84 | 2 | 105.0 | 3.8 |
| 4 0 −1 | 1.8594 | 48.95 | 2 | 165.5 | 9.4 |
| 1 0 4 | 1.8587 | 48.97 | 2 | 133.7 | 6.1 |
| 1 4 −2 | 1.8564 | 49.03 | 2 | 108.9 | 4.1 |
| 3 −3 1 | 1.8439 | 49.39 | 2 | 113.0 | 4.3 |
| −4 1 2 | 1.8427 | 49.42 | 2 | 135.0 | 6.1 |
| −1 4 1 | 1.8398 | 49.50 | 2 | 116.5 | 4.5 |
| 2 −4 1 | 1.8236 | 49.97 | 2 | 105.3 | 3.6 |
| 2 2 2 | 1.8188 | 50.11 | 2 | 207.3 | 14.0 |
| 1 2 3 | 1.8115 | 50.33 | 2 | 106.8 | 3.7 |
| 1 1 −5 | 1.8049 | 50.53 | 2 | 147.6 | 7.0 |
| −3 3 2 | 1.8017 | 50.62 | 2 | 130.4 | 5.4 |
| −1 3 3 | 1.7842 | 51.15 | 2 | 116.3 | 4.2 |
| 1 4 0 | 1.7826 | 51.20 | 2 | 124.4 | 4.8 |
| 2 −3 3 | 1.7814 | 51.24 | 2 | 164.2 | 8.3 |
| 4 0 −3 | 1.7752 | 51.43 | 2 | 127.9 | 5.0 |
| 2 1 −5 | 1.7683 | 51.65 | 2 | 119.4 | 4.3 |
| 2 3 −4 | 1.7631 | 51.81 | 2 | 163.1 | 8.0 |
| 4 1 −1 | 1.7544 | 52.09 | 2 | 111.5 | 3.7 |
| −4 2 2 | 1.7318 | 52.82 | 2 | 155.0 | 6.9 |
| 2 2 −5 | 1.7003 | 53.88 | 2 | 172.5 | 8.2 |
| 3 3 −3 | 1.6824 | 54.50 | 2 | 124.5 | 4.2 |
| 0 2 4 | 1.6809 | 54.55 | 2 | 165.0 | 7.3 |
| 4 −1 1 | 1.6725 | 54.85 | 2 | 164.7 | 7.2 |
| 2 4 −1 | 1.6585 | 55.35 | 2 | 121.3 | 3.8 |
| 4 2 −2 | 1.6243 | 56.62 | 2 | 157.2 | 6.1 |
| 3 −2 3 | 1.6116 | 57.10 | 2 | 178.1 | 7.7 |
| 0 4 2 | 1.6114 | 57.11 | 2 | 129.5 | 4.0 |
| 3 3 0 | 1.6032 | 57.43 | 2 | 177.2 | 7.5 |
| 0 3 −5 | 1.5947 | 57.77 | 2 | 128.1 | 3.9 |
| 0 5 −1 | 1.5887 | 58.01 | 2 | 128.0 | 3.8 |
| −3 1 5 | 1.5662 | 58.92 | 2 | 132.0 | 3.9 |
| 3 −4 2 | 1.5269 | 60.59 | 2 | 147.2 | 4.6 |
| 4 2 −4 | 1.5181 | 60.98 | 2 | 131.2 | 3.6 |
| −2 2 5 | 1.5026 | 61.68 | 2 | 136.7 | 3.8 |
| 4 0 −5 | 1.4762 | 62.91 | 2 | 148.1 | 4.3 |
| 4 0 2 | 1.4747 | 62.98 | 2 | 163.6 | 5.2 |
| 2 0 −6 | 1.4713 | 63.14 | 2 | 137.4 | 3.6 |
| 0 1 −6 | 1.4398 | 64.69 | 2 | 149.3 | 4.1 |

### Limits

As a test, six supercells were drawn from the harmonic phonons' own distribution of displacements, with zero-point motion. This is the rms force that the harmonic constants miss in them, as a share of the whole, at the first of 100, 300 and 600 K where it passes 40%. A large share need not shift an element's mean frequency much.

| T (K) | All atoms of S24 | Cl | Mn | Fr |
| --- | --- | --- | --- | --- |
| 100 | 30% | 29% | 29% | 53% |
| 300 | 58% | 57% | 38% | 84% |

Texture, absorption, anomalous scattering and diffuse scattering are left out. The peaks' angles have no error bar, since PET-MAD's relaxed structure is too far from DFT's for their lines to be compared. For these phonons DFT's structure of S24 was relaxed afresh in PET-MAD, which changed it by −5.1% in volume and up to 1.46 Å in an atom's place. Only the thermal motion and expansion come from the result, which can differ from the search's structure too. In S24 58% of the rms force at 300 K isn't harmonic, so its values at that temperature and above are rough. For Fr in S24 53% of the rms force isn't harmonic at 100 K, so that element's motion is rough from there. No separate long-range electric term is added to the phonons, so the splitting of longitudinal from transverse optical modes is missing at Γ and rough near it. Fluorescence from Mn would raise the background at this wavelength (copper Kα₁). No neutron scattering length is tabulated for Fr in pymatgen, so there is no neutron pattern.

The expansion behind the warm cell proved to hang on the size of the strains used to find it, so that cell and its lines' angles are rough.

## Local structure and the atoms' vibrations of polymorph S24

The potential here is PET-MAD (pet-mad-s v1.6.0), an open one that learned r²SCAN and covers these elements. It has no spin–orbit coupling, and no bar covers that. Fr is given a mass of 223.02, and the heat and damage of radioactive decay are left out.

Total scattering and X-ray absorption fine structure see distances between atoms, blurred by vibration. Neighbours tend to move together, so the blur is less than their separate motions would give. For two atoms joined by the unit vector d, the mean square relative displacement is σ² = d·U₁·d + d·U₂·d − 2⟨(d·u₁)(d·u₂)⟩, where U is an atom's own mean square displacement and the last term is summed over all the phonons with their phases.

### Polymorph S24

The phonons are PET-MAD's, from a supercell of 180 atoms and a mesh of 12×10×10 wave vectors. Distances are those of its static structure, with no thermal expansion.

#### Near contacts

Each row is a set of contacts that symmetry makes equal, in the first shell of its two elements. Two elements are listed if their shortest distance is within 1.25 times the larger of their nearest-neighbour distances. A shell ends at the widest gap in their distances that begins within 1.35 times the shortest. σ² is in Å². The last column is the share of the two atoms' separate motion at 300 K that their moving together removes.

| Pair | Length (Å) | In the primitive cell | σ² at 20 K | σ² at 100 K | σ² at 200 K | σ² at 300 K | σ² at 450 K | σ² at 600 K | Correlation |
| --- | --- | --- | --- | --- | --- | --- | --- | --- | --- |
| Mn–Cl | 2.322 | 1 | 0.0027 | 0.0029 | 0.0037 | 0.0049 | 0.0068 | 0.0089 | 85% |
| Mn–Cl | 2.329 | 1 | 0.0028 | 0.0029 | 0.0038 | 0.0050 | 0.0070 | 0.0091 | 85% |
| Mn–Cl | 2.333 | 1 | 0.0028 | 0.0030 | 0.0038 | 0.0050 | 0.0070 | 0.0091 | 87% |
| Mn–Cl | 2.335 | 1 | 0.0028 | 0.0030 | 0.0038 | 0.0050 | 0.0071 | 0.0092 | 86% |
| Mn–Cl | 2.344 | 1 | 0.0030 | 0.0032 | 0.0043 | 0.0057 | 0.0081 | 0.0105 | 82% |
| Mn–Cl | 2.346 | 1 | 0.0029 | 0.0031 | 0.0041 | 0.0054 | 0.0075 | 0.0098 | 84% |
| Mn–Cl | 2.347 | 1 | 0.0029 | 0.0031 | 0.0041 | 0.0054 | 0.0077 | 0.0100 | 84% |
| Mn–Cl | 2.357 | 1 | 0.0028 | 0.0031 | 0.0042 | 0.0056 | 0.0078 | 0.0102 | 84% |
| Mn–Cl | 2.367 | 1 | 0.0031 | 0.0033 | 0.0044 | 0.0059 | 0.0083 | 0.0108 | 84% |
| Mn–Cl | 2.371 | 1 | 0.0031 | 0.0034 | 0.0045 | 0.0061 | 0.0086 | 0.0112 | 83% |
| Mn–Cl | 2.380 | 1 | 0.0029 | 0.0032 | 0.0042 | 0.0056 | 0.0078 | 0.0102 | 83% |
| Mn–Cl | 2.385 | 1 | 0.0035 | 0.0039 | 0.0056 | 0.0077 | 0.0110 | 0.0144 | 84% |
| Mn–Cl | 2.391 | 1 | 0.0035 | 0.0040 | 0.0058 | 0.0079 | 0.0114 | 0.0149 | 83% |
| Mn–Cl | 2.396 | 1 | 0.0036 | 0.0041 | 0.0060 | 0.0083 | 0.0119 | 0.0156 | 83% |
| Mn–Cl | 2.412 | 1 | 0.0039 | 0.0047 | 0.0070 | 0.0098 | 0.0141 | 0.0186 | 82% |
| Fr–Cl | 3.452 | 1 | 0.0046 | 0.0097 | 0.0176 | 0.0259 | 0.0385 | 0.0511 | 56% |
| Fr–Cl | 3.463 | 1 | 0.0049 | 0.0087 | 0.0155 | 0.0227 | 0.0337 | 0.0448 | 56% |
| Fr–Cl | 3.485 | 1 | 0.0043 | 0.0081 | 0.0145 | 0.0212 | 0.0314 | 0.0418 | 51% |
| Fr–Cl | 3.518 | 1 | 0.0045 | 0.0086 | 0.0155 | 0.0228 | 0.0338 | 0.0449 | 50% |
| Fr–Cl | 3.520 | 1 | 0.0053 | 0.0109 | 0.0200 | 0.0295 | 0.0439 | 0.0583 | 56% |
| Fr–Cl | 3.534 | 1 | 0.0059 | 0.0145 | 0.0273 | 0.0405 | 0.0603 | 0.0803 | 44% |
| Fr–Cl | 3.536 | 1 | 0.0055 | 0.0105 | 0.0191 | 0.0281 | 0.0418 | 0.0555 | 49% |
| Fr–Cl | 3.541 | 1 | 0.0055 | 0.0122 | 0.0227 | 0.0335 | 0.0498 | 0.0663 | 55% |
| Fr–Cl | 3.542 | 1 | 0.0054 | 0.0099 | 0.0180 | 0.0265 | 0.0394 | 0.0523 | 47% |
| Fr–Cl | 3.550 | 1 | 0.0057 | 0.0113 | 0.0207 | 0.0306 | 0.0455 | 0.0605 | 45% |
| Fr–Cl | 3.554 | 1 | 0.0062 | 0.0144 | 0.0269 | 0.0398 | 0.0594 | 0.0790 | 44% |
| Fr–Cl | 3.557 | 1 | 0.0054 | 0.0099 | 0.0179 | 0.0264 | 0.0392 | 0.0521 | 46% |
| Fr–Cl | 3.564 | 1 | 0.0067 | 0.0144 | 0.0269 | 0.0399 | 0.0594 | 0.0791 | 50% |
| Fr–Cl | 3.574 | 1 | 0.0058 | 0.0158 | 0.0300 | 0.0445 | 0.0664 | 0.0883 | 36% |
| Fr–Cl | 3.618 | 1 | 0.0053 | 0.0113 | 0.0209 | 0.0308 | 0.0459 | 0.0610 | 42% |
| Fr–Cl | 3.626 | 1 | 0.0057 | 0.0126 | 0.0234 | 0.0346 | 0.0515 | 0.0685 | 45% |
| Fr–Cl | 3.631 | 1 | 0.0060 | 0.0170 | 0.0324 | 0.0481 | 0.0718 | 0.0955 | 27% |
| Fr–Cl | 3.662 | 1 | 0.0056 | 0.0129 | 0.0241 | 0.0356 | 0.0530 | 0.0706 | 37% |
| Fr–Cl | 3.675 | 1 | 0.0059 | 0.0130 | 0.0242 | 0.0358 | 0.0533 | 0.0709 | 43% |
| Fr–Cl | 3.677 | 1 | 0.0061 | 0.0132 | 0.0245 | 0.0362 | 0.0539 | 0.0717 | 34% |
| Fr–Cl | 3.698 | 1 | 0.0063 | 0.0140 | 0.0262 | 0.0388 | 0.0579 | 0.0770 | 32% |
| Fr–Cl | 3.751 | 1 | 0.0070 | 0.0181 | 0.0344 | 0.0511 | 0.0763 | 0.1015 | 25% |
| Fr–Cl | 3.769 | 1 | 0.0072 | 0.0185 | 0.0352 | 0.0523 | 0.0781 | 0.1040 | 29% |
| Fr–Cl | 3.837 | 1 | 0.0052 | 0.0131 | 0.0245 | 0.0362 | 0.0539 | 0.0717 | 20% |
| Fr–Cl | 3.853 | 1 | 0.0108 | 0.0346 | 0.0674 | 0.1006 | 0.1505 | 0.2005 | 14% |
| Fr–Cl | 3.867 | 1 | 0.0051 | 0.0120 | 0.0224 | 0.0331 | 0.0493 | 0.0655 | 29% |
| Fr–Cl | 3.977 | 1 | 0.0112 | 0.0369 | 0.0720 | 0.1074 | 0.1608 | 0.2142 | 7% |
| Fr–Cl | 4.074 | 1 | 0.0221 | 0.0866 | 0.1712 | 0.2563 | 0.3841 | 0.5120 | −28% |
| Fr–Cl | 4.490 | 1 | 0.0222 | 0.0865 | 0.1710 | 0.2560 | 0.3836 | 0.5112 | −21% |
| Mn–Mn | 2.159 | 1 | 0.0021 | 0.0022 | 0.0029 | 0.0038 | 0.0053 | 0.0069 | 88% |
| Mn–Mn | 2.164 | 1 | 0.0020 | 0.0022 | 0.0029 | 0.0038 | 0.0053 | 0.0069 | 89% |
| Mn–Mn | 2.189 | 1 | 0.0019 | 0.0021 | 0.0026 | 0.0033 | 0.0046 | 0.0060 | 89% |
| Fr–Mn | 4.211 | 1 | 0.0035 | 0.0077 | 0.0142 | 0.0210 | 0.0312 | 0.0415 | 50% |
| Fr–Mn | 4.214 | 1 | 0.0033 | 0.0067 | 0.0122 | 0.0179 | 0.0266 | 0.0353 | 54% |
| Fr–Mn | 4.263 | 1 | 0.0035 | 0.0078 | 0.0146 | 0.0215 | 0.0320 | 0.0425 | 47% |
| Fr–Mn | 4.265 | 1 | 0.0036 | 0.0080 | 0.0149 | 0.0219 | 0.0327 | 0.0434 | 51% |
| Fr–Mn | 4.270 | 1 | 0.0033 | 0.0071 | 0.0131 | 0.0193 | 0.0286 | 0.0381 | 46% |
| Fr–Mn | 4.273 | 1 | 0.0038 | 0.0088 | 0.0165 | 0.0244 | 0.0364 | 0.0484 | 44% |
| Fr–Mn | 4.491 | 1 | 0.0063 | 0.0217 | 0.0422 | 0.0630 | 0.0942 | 0.1255 | 25% |

Where a shell is narrow, a measurement sees its thermal σ² and the static variance of its lengths added together. By kind, and split at any gap of over 0.2 Å, these are:

| Pair | Contacts in the primitive cell | Mean length (Å) | Static variance (Å²) | Thermal σ² at 20 K (Å²) | At 300 K | Range of lengths (Å) | Range of σ² at 300 K |
| --- | --- | --- | --- | --- | --- | --- | --- |
| Mn–Cl | 15 | 2.361 | 0.0007 | 0.0031 | 0.0062 | 2.322 to 2.412 | 0.0049 to 0.0098 |
| Fr–Cl from 3.45 Å | 28 | 3.647 | 0.0238 | 0.0066 | 0.0474 | 3.452 to 4.074 | 0.0212 to 0.2563 |
| Fr–Cl from 4.49 Å | 1 | 4.490 | 0.0000 | 0.0222 | 0.2560 | 4.490 to 4.490 | 0.2560 to 0.2560 |
| Mn–Mn | 3 | 2.171 | 0.0002 | 0.0020 | 0.0036 | 2.159 to 2.189 | 0.0033 to 0.0038 |
| Fr–Mn from 4.21 Å | 6 | 4.249 | 0.0007 | 0.0035 | 0.0210 | 4.211 to 4.273 | 0.0179 to 0.0244 |
| Fr–Mn from 4.49 Å | 1 | 4.491 | 0.0000 | 0.0063 | 0.0630 | 4.491 to 4.491 | 0.0630 to 0.0630 |

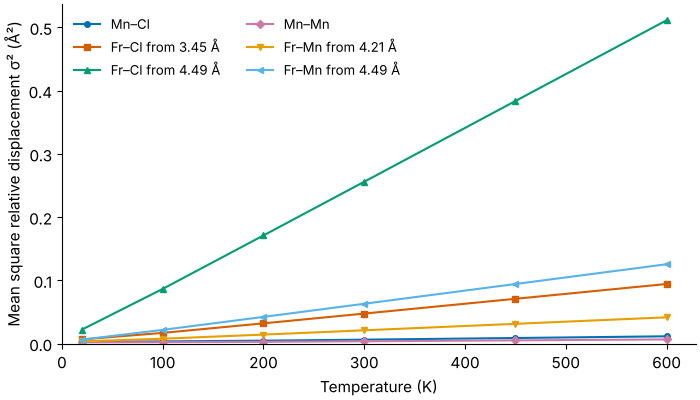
The mean σ² of each kind of near contact in S24. A stiff bond has a small value that rises slowly.

#### Pair distribution

Every pair within 13.5 Å adds a Gaussian of variance σ² at its distance. With ρᵢⱼ(r) the pairs of two elements per Å and per atom, each counted from both of its atoms, ρ the atoms per Å³ and w an element's weight, G(r) = Σ wᵢ·wⱼ·ρᵢⱼ(r)/(⟨w⟩²·r) − 4πr·ρ. Here ρ = 1/30.712. For X-rays w is taken as the atomic number. At 300 K, in 1/Å²:

| r (Å) | X-rays |
| --- | --- |
| 1.20 | −0.49 |
| 1.30 | −0.53 |
| 1.40 | −0.57 |
| 1.50 | −0.61 |
| 1.60 | −0.65 |
| 1.70 | −0.70 |
| 1.80 | −0.74 |
| 1.90 | −0.78 |
| 2.00 | −0.80 |
| 2.10 | −0.48 |
| 2.20 | −0.03 |
| 2.30 | 0.48 |
| 2.40 | 0.41 |
| 2.50 | −0.66 |
| 2.60 | −1.03 |
| 2.70 | −1.10 |
| 2.80 | −1.14 |
| 2.90 | −1.17 |
| 3.00 | −1.17 |
| 3.10 | −1.04 |
| 3.20 | −0.67 |
| 3.30 | 0.02 |
| 3.40 | 0.97 |
| 3.50 | 1.77 |
| 3.60 | 1.90 |
| 3.70 | 1.14 |
| 3.80 | 0.24 |
| 3.90 | −0.37 |
| 4.00 | −0.64 |
| 4.10 | −0.55 |
| 4.20 | −0.30 |
| 4.30 | −0.24 |
| 4.40 | −0.54 |
| 4.50 | −0.92 |
| 4.60 | −0.85 |
| 4.70 | −0.49 |
| 4.80 | −0.15 |
| 4.90 | 0.14 |
| 5.00 | 0.26 |
| 5.10 | 0.16 |
| 5.20 | −0.04 |
| 5.30 | −0.12 |
| 5.40 | 0.11 |
| 5.50 | 0.58 |
| 5.60 | 1.04 |
| 5.70 | 1.36 |
| 5.80 | 1.56 |
| 5.90 | 1.65 |
| 6.00 | 1.56 |
| 6.10 | 1.23 |
| 6.20 | 0.71 |
| 6.30 | 0.13 |
| 6.40 | −0.35 |
| 6.50 | −0.65 |
| 6.60 | −0.72 |
| 6.70 | −0.60 |
| 6.80 | −0.36 |
| 6.90 | −0.07 |
| 7.00 | 0.13 |
| 7.10 | 0.12 |
| 7.20 | −0.15 |
| 7.30 | −0.55 |
| 7.40 | −0.90 |
| 7.50 | −1.10 |
| 7.60 | −1.18 |
| 7.70 | −1.17 |
| 7.80 | −1.13 |
| 7.90 | −1.11 |
| 8.00 | −1.10 |

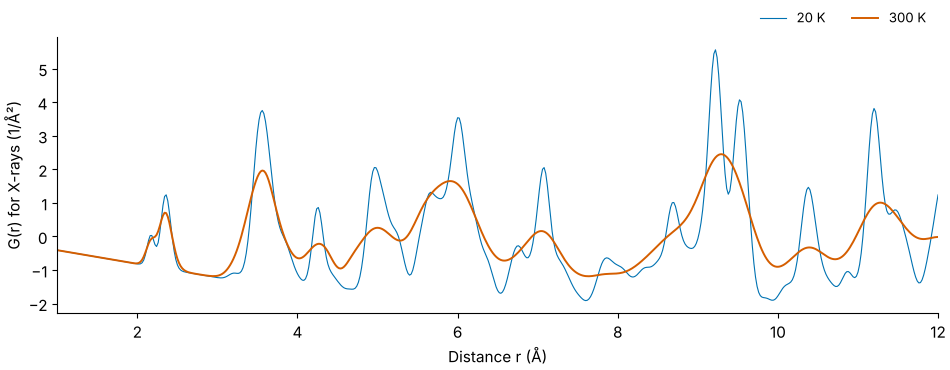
The reduced pair distribution function of S24 at 20 and 300 K, weighted for X-rays. The peaks' widths come from harmonic vibration alone, with no instrument's blur.

#### Kinetic energies and isotopes

An atom's kinetic energy K is half of its share of every mode's energy, and its mean force constant is its mass times its mean square angular frequency. K exceeds the classical 3kT/2 by an amount that, when hot, goes as the force constant over the mass, so among one element's sites the stiffest draws the heavy isotopes most. Modes too soft to count elsewhere are given their classical energy here. For a nominal isotope one unit heavier than the element's mean mass m, whether or not it has one, ln β = (K/kT − 3/2)/(m + 1), to first order in the mass. For the first site below at 300 K that is (41.377/25.852 − 1.5)/(35.45 + 1) = 2.76×10⁻³. Between two phases at equilibrium the difference of their 1000 ln β is the vibrational part of the fractionation, per thousand. In the heaviest elements the nucleus's size matters more.

| Element | Atoms | Nearest neighbour (Å) | K at 20 K (meV) | K at 300 K | K at 600 K | Force constant (N/m) | 1000 ln β at 300 K | At 600 K |
| --- | --- | --- | --- | --- | --- | --- | --- | --- |
| Cl | 1 | 2.329 | 16.047 | 41.377 | 78.877 | 75 | 2.76 | 0.70 |
| Cl | 1 | 2.346 | 17.271 | 41.670 | 79.026 | 83 | 3.07 | 0.78 |
| Cl | 1 | 2.357 | 11.434 | 40.327 | 78.343 | 44 | 1.64 | 0.42 |
| Cl | 1 | 2.347 | 17.435 | 41.716 | 79.049 | 84 | 3.12 | 0.79 |
| Cl | 1 | 2.380 | 14.072 | 40.762 | 78.561 | 57 | 2.11 | 0.53 |
| Cl | 1 | 2.322 | 16.251 | 41.431 | 78.905 | 76 | 2.82 | 0.72 |
| Cl | 1 | 2.333 | 15.614 | 41.276 | 78.826 | 72 | 2.65 | 0.67 |
| Cl | 1 | 2.344 | 14.732 | 40.891 | 78.626 | 60 | 2.24 | 0.57 |
| Cl | 1 | 2.335 | 15.134 | 41.156 | 78.765 | 68 | 2.52 | 0.64 |
| Mn | 1 | 2.159 | 22.342 | 43.682 | 80.076 | 222 | 3.39 | 0.87 |
| Mn | 1 | 2.164 | 22.193 | 43.616 | 80.040 | 218 | 3.35 | 0.86 |
| Mn | 1 | 2.159 | 21.546 | 43.349 | 79.902 | 206 | 3.16 | 0.81 |
| Fr | 1 | 3.452 | 4.283 | 38.918 | 77.626 | 25 | 0.02 | 0.01 |
| Fr | 1 | 3.520 | 3.762 | 38.877 | 77.605 | 17 | 0.02 | 0.00 |
| Fr | 1 | 3.463 | 4.697 | 38.962 | 77.648 | 33 | 0.03 | 0.01 |

### Limits

As a test, six supercells were drawn from the harmonic phonons' own distribution of displacements, with zero-point motion. This is the rms force that the harmonic constants miss in them, as a share of the whole, at the first of 100, 300 and 600 K where it passes 40%. A large share need not shift an element's mean frequency much.

| T (K) | All atoms of S24 | Cl | Mn | Fr |
| --- | --- | --- | --- | --- |
| 100 | 30% | 29% | 29% | 53% |
| 300 | 58% | 57% | 38% | 84% |

The motion is harmonic, so the peaks are symmetric. These values have no error bar of their own. For these phonons DFT's structure of S24 was relaxed afresh in PET-MAD, which changed it by −5.1% in volume and up to 1.46 Å in an atom's place. The phonons are those of the result, which can differ from the search's structure too. The potential has no spins, so magnetic order, its heat capacity and its coupling to the lattice are left out. In S24 58% of the rms force at 300 K isn't harmonic, so its values at that temperature and above are rough. For Fr in S24 53% of the rms force isn't harmonic at 100 K, so that element's motion is rough from there. No separate long-range electric term is added to the phonons, so the splitting of longitudinal from transverse optical modes is missing at Γ and rough near it. The Fr–Cl shell has no clear end, as the next distance after 4.490 Å is 4.978 Å. No neutron scattering length is tabulated for Fr in pymatgen, so no G(r) is given for neutrons.
